# Simulated properties of Np5Ge4F28, polymorph S4 (part 2 of 2)

The nominal charges in Np5Ge4F28 are Np +4, Ge +2 and F -1. A structure search gave the polymorphs and their orderings their names. “The learned potential” is the interatomic potential of that search. PET-MAD and PET-OMat are open learned potentials, and are named wherever they're used. Our DFT code, like VASP, is a plane-wave DFT code. These logs supplement a report on the compound, whose other calculations supply the inputs that aren't derived here.

S4, an ordered state, as partly relaxed in r²SCAN+rVV10 with no U, in fractional coordinates:
P1; a 8.338, b 8.431, c 8.431, α 90.0, β 102.0, γ 97.2
Np 0.433 0.324 0.493
Np 0.917 0.434 0.435
Np 0.031 0.948 0.580
Np 0.988 0.604 0.946
Np 0.034 0.107 0.082
Ge 0.582 0.178 0.960
Ge 0.550 0.919 0.310
Ge 0.503 0.521 0.096
Ge 0.461 0.760 0.776
F 0.415 0.530 0.638
F 0.557 0.243 0.729
F 0.621 0.711 0.180
F 0.527 0.859 0.609
F 0.408 0.504 0.288
F 0.661 0.015 0.156
F 0.913 0.776 0.739
F 0.582 0.155 0.408
F 0.017 0.490 0.699
F 0.938 0.190 0.555
F 0.964 0.698 0.454
F 0.912 0.238 0.232
F 0.737 0.518 0.917
F 0.234 0.791 0.678
F 0.694 0.457 0.539
F 0.239 0.698 0.011
F 0.951 0.842 0.045
F 0.762 0.914 0.442
F 0.682 0.425 0.234
F 0.992 0.546 0.202
F 0.262 0.117 0.574
F 0.449 0.994 0.874
F 0.168 0.386 0.436
F 0.055 0.980 0.325
F 0.106 0.048 0.849
F 0.073 0.348 0.985
F 0.283 0.184 0.229
F 0.786 0.111 0.914
Np has 7 or 8 F at 2.09–2.52 Å; Ge has 2 to 4 F at 1.79–2.20 Å (uncounted ones from 2.17).
By those neighbours, the Np polyhedra share corners with one another and form a three-dimensional network; the Ge polyhedra share corners with one another and form isolated groups. All the bonds between cations and anions together form a three-dimensional network.

A calculation below may use another cell or other axes, or relax the structure again.

## Valence photoemission of Np5Ge4F28, polymorph S4

An X-ray ejects a valence electron from close to a nucleus, where its orbital is much as in the free atom. So the spectrum is the density of filled states, with each element's s, p, d and f parts weighted by that atomic shell's cross-section: I(E) = Σ (σ/s) × D(E), with s the share that is explained below. The weights fall at different rates as the photons harden, so two photon energies tell the orbitals apart.

The states are from r²SCAN+U, at a cutoff of 500 eV, on the structure that r²SCAN+rVV10 relaxed, and are repeated in LAK, a meta-GGA of another design, for an error bar. Their energies are Kohn–Sham levels, which put localised bands at too small a binding energy. Spin–orbit splitting, satellites, lifetimes and the angle of emission are left out. Spectra are broadened to 0.6 eV at half height.

A cross-section is for a whole electron, while D(E) counts only the part of each state that lies inside the atoms' spheres. So each cross-section is divided by the share of the free atom's orbital that lies inside the same sphere. That is rough where the share is small, as for a cation's empty outer shells.

Nothing bound by more than 34 eV is shown, nor these shells, which lie near that limit or are frozen in the core: Np 6s.

Ordering of polymorph S4: F3-1, P1, 37 atoms, standing for orderings with 89% of the polymorph's weight at 300 K.

Spins in F3-1 are parallel (ferromagnetic), as relaxed, which need not be the lowest order; in NpF4 are parallel (ferromagnetic), as relaxed, which need not be the lowest order. U − J is 5.3 eV on Np (set by HSE06's gap), in r²SCAN and LAK alike. The orbitals' filling isn't controlled, so a shell that can be filled in several ways need not be in the lowest, or in the same one in every run.

For reference, NpF4 and GeF2 are relaxed in the same way and put through the same calculation. They made up the lowest mixture of competing phases at 0 K in the learned potential of the structure search. DFT may favour another mixture, so a sample that split could hold other phases, with other spectra.

The cross-sections are calculated for free atoms in their ground configurations, in the Hartree–Fock–Slater model, without relativity. For each electron of a shell l they are σ = (4π²αω/3)[l R(l − 1)² + (l + 1) R(l + 1)²]/(2l + 1), with R the radial dipole integral to the continuum. Each orbital is given the cross-section of the element's outermost shell of that kind. Where the filled s or p shell beneath is in the valence too, states within 6 eV of that deep band's peak are given the deep shell's cross-section instead. A d or f part with no such shell in the valence is mostly the neighbours' tails, and gets no weight.

| Shell | Level in the free atom (eV) | Barns per electron at 1.5 keV | Barns per electron at 6 keV | Radius set for the sphere (Å) | Share inside it |
| --- | --- | --- | --- | --- | --- |
| F 2s | -35.9 | 1400 | 29.8 | 0.85 | 0.908 |
| F 2p | -17.0 | 126 | 0.679 | 0.85 | 0.846 |
| Ge 4s | -14.4 | 744 | 42.5 | 1.2 | 0.66 |
| Ge 4p | -6.4 | 382 | 9.03 | 1.2 | 0.387 |
| Ge 3d | -39.4 | 1880 | 9.91 | 1.2 | 0.997 |
| Np 7s | -4.9 | 166 | 12.8 | 1.45 | 0.0921 |
| Np 7p | -2.8 | 73 | 5.62 | 1.45 | 0.0288 |
| Np 6p | -26.8 | 1400 | 108 | 1.45 | 0.927 |
| Np 6d | -6.2 | 767 | 38.5 | 1.45 | 0.607 |
| Np 5f | -17.6 | 4780 | 63.1 | 1.45 | 0.989 |

### Np5Ge4F28, polymorph S4, ordering F3-1

In r²SCAN+U, on a 4×4×4 mesh, the highest filled level is at 1.2541 eV. The settings and the last cycles are below, and then, as a sample of VASP's projections, those of the highest filled band of spin up at the first k-point. The atoms are 28 F, 4 Ge, 5 Np, in that order.

```
ENCUT = 500
ISMEAR = 0
SIGMA = 0.03
ISPIN = 2
LDAU = True
LDAUL = -1 -1 3
LDAUU = 0.0 0.0 5.3
METAGGA = R2SCAN
LORBIT = 1
RWIGS = 0.85 1.2 1.45

       N       E                     dE             d eps       ncg     rms          rms(c)
DAV:  52    -0.675474374051E+03   -0.28827E-03   -0.94422E-06 18336   0.591E-02    0.256E-01
DAV:  53    -0.675474393977E+03   -0.19927E-04   -0.26114E-05 19480   0.196E-02
   1 F= -.67547439E+03 E0= -.67547439E+03  d E =-.645860E-26  mag=    15.0000

band   171 # energy    1.17302915 # occ.  1.00000000
ion      s     py     pz     px    dxy    dyz    dz2    dxz  x2-y2  fy3x2   fxyz   fyz2    fz3   fxz2   fzx2    fx3    tot
    1  0.000  0.004  0.005  0.000  0.000  0.000  0.000  0.000  0.000  0.000  0.000  0.000  0.000  0.000  0.000  0.000  0.009
    2  0.002  0.014  0.031  0.000  0.000  0.000  0.000  0.000  0.000  0.000  0.000  0.000  0.000  0.000  0.000  0.000  0.047
    3  0.000  0.000  0.000  0.000  0.000  0.000  0.000  0.000  0.000  0.000  0.000  0.000  0.000  0.000  0.000  0.000  0.000
    4  0.000  0.000  0.000  0.001  0.000  0.000  0.000  0.000  0.000  0.000  0.000  0.000  0.000  0.000  0.000  0.000  0.001
    5  0.000  0.000  0.001  0.000  0.000  0.000  0.000  0.000  0.000  0.000  0.000  0.000  0.000  0.000  0.000  0.000  0.001
    6  0.001  0.067  0.003  0.000  0.000  0.000  0.000  0.000  0.000  0.000  0.000  0.000  0.000  0.000  0.000  0.000  0.071
    7  0.000  0.001  0.008  0.001  0.000  0.000  0.000  0.000  0.000  0.000  0.000  0.000  0.000  0.000  0.000  0.000  0.010
    8  0.001  0.026  0.004  0.018  0.000  0.000  0.000  0.000  0.000  0.000  0.000  0.000  0.000  0.000  0.000  0.000  0.049
    9  0.000  0.000  0.000  0.000  0.000  0.000  0.000  0.000  0.000  0.000  0.000  0.000  0.000  0.000  0.000  0.000  0.001
   10  0.000  0.000  0.001  0.000  0.000  0.000  0.000  0.000  0.000  0.000  0.000  0.000  0.000  0.000  0.000  0.000  0.001
   11  0.000  0.008  0.000  0.001  0.000  0.000  0.000  0.000  0.000  0.000  0.000  0.000  0.000  0.000  0.000  0.000  0.010
   12  0.002  0.000  0.024  0.028  0.000  0.000  0.000  0.000  0.000  0.000  0.000  0.000  0.000  0.000  0.000  0.000  0.054
   13  0.000  0.000  0.000  0.000  0.000  0.000  0.000  0.000  0.000  0.000  0.000  0.000  0.000  0.000  0.000  0.000  0.000
   14  0.000  0.000  0.000  0.000  0.000  0.000  0.000  0.000  0.000  0.000  0.000  0.000  0.000  0.000  0.000  0.000  0.000
   15  0.000  0.009  0.003  0.001  0.000  0.000  0.000  0.000  0.000  0.000  0.000  0.000  0.000  0.000  0.000  0.000  0.013
   16  0.000  0.000  0.000  0.000  0.000  0.000  0.000  0.000  0.000  0.000  0.000  0.000  0.000  0.000  0.000  0.000  0.001
   17  0.000  0.000  0.000  0.000  0.000  0.000  0.000  0.000  0.000  0.000  0.000  0.000  0.000  0.000  0.000  0.000  0.001
   18  0.000  0.000  0.000  0.000  0.000  0.000  0.000  0.000  0.000  0.000  0.000  0.000  0.000  0.000  0.000  0.000  0.000
   19  0.000  0.000  0.000  0.000  0.000  0.000  0.000  0.000  0.000  0.000  0.000  0.000  0.000  0.000  0.000  0.000  0.000
   20  0.000  0.001  0.001  0.000  0.000  0.000  0.000  0.000  0.000  0.000  0.000  0.000  0.000  0.000  0.000  0.000  0.002
   21  0.000  0.000  0.000  0.000  0.000  0.000  0.000  0.000  0.000  0.000  0.000  0.000  0.000  0.000  0.000  0.000  0.001
   22  0.000  0.017  0.000  0.000  0.000  0.000  0.000  0.000  0.000  0.000  0.000  0.000  0.000  0.000  0.000  0.000  0.018
   23  0.000  0.000  0.001  0.000  0.000  0.000  0.000  0.000  0.000  0.000  0.000  0.000  0.000  0.000  0.000  0.000  0.001
   24  0.000  0.005  0.000  0.001  0.000  0.000  0.000  0.000  0.000  0.000  0.000  0.000  0.000  0.000  0.000  0.000  0.006
   25  0.000  0.006  0.003  0.000  0.000  0.000  0.000  0.000  0.000  0.000  0.000  0.000  0.000  0.000  0.000  0.000  0.009
   26  0.001  0.008  0.002  0.019  0.000  0.000  0.000  0.000  0.000  0.000  0.000  0.000  0.000  0.000  0.000  0.000  0.030
   27  0.000  0.001  0.000  0.001  0.000  0.000  0.000  0.000  0.000  0.000  0.000  0.000  0.000  0.000  0.000  0.000  0.001
   28  0.000  0.000  0.000  0.001  0.000  0.000  0.000  0.000  0.000  0.000  0.000  0.000  0.000  0.000  0.000  0.000  0.001
   29  0.024  0.011  0.003  0.000  0.000  0.000  0.000  0.000  0.000  0.000  0.000  0.000  0.000  0.000  0.000  0.000  0.038
   30  0.001  0.000  0.000  0.000  0.000  0.000  0.000  0.000  0.000  0.000  0.000  0.000  0.000  0.000  0.000  0.000  0.002
   31  0.036  0.007  0.000  0.002  0.000  0.000  0.000  0.000  0.000  0.000  0.000  0.000  0.000  0.000  0.000  0.000  0.045
   32  0.216  0.016  0.000  0.028  0.000  0.000  0.000  0.000  0.000  0.000  0.000  0.000  0.000  0.000  0.000  0.000  0.261
   33  0.000  0.000  0.001  0.000  0.000  0.000  0.001  0.002  0.000  0.000  0.001  0.000  0.000  0.002  0.001  0.000  0.009
   34  0.000  0.001  0.000  0.000  0.001  0.000  0.000  0.000  0.000  0.001  0.000  0.000  0.000  0.000  0.000  0.000  0.004
   35  0.000  0.001  0.000  0.000  0.002  0.002  0.000  0.000  0.000  0.001  0.000  0.000  0.001  0.000  0.000  0.001  0.008
   36  0.000  0.000  0.001  0.000  0.000  0.000  0.001  0.000  0.000  0.000  0.001  0.004  0.001  0.002  0.000  0.003  0.013
   37  0.000  0.000  0.000  0.000  0.000  0.000  0.000  0.000  0.000  0.000  0.000  0.000  0.000  0.000  0.000  0.000  0.001
tot    0.285  0.205  0.093  0.103  0.003  0.003  0.003  0.003  0.001  0.002  0.002  0.005  0.001  0.004  0.001  0.005  0.721
```

In LAK+U, on a 4×4×4 mesh, the highest filled level is at 1.4290 eV. The settings and the last cycles are below, and then, as a sample of VASP's projections, those of the highest filled band of spin up at the first k-point. The atoms are 28 F, 4 Ge, 5 Np, in that order.

```
ENCUT = 500
ISMEAR = 0
SIGMA = 0.03
ISPIN = 2
LDAU = True
LDAUL = -1 -1 3
LDAUU = 0.0 0.0 5.3
METAGGA = LAK
LORBIT = 1
RWIGS = 0.85 1.2 1.45

       N       E                     dE             d eps       ncg     rms          rms(c)
DAV:  53     0.124747908597E+03    0.41191E-04   -0.39547E-04 25056   0.696E-02    0.101E-01
DAV:  54     0.124747910376E+03    0.17792E-05   -0.19671E-05 20464   0.197E-02
   1 F= 0.12474791E+03 E0= 0.12474791E+03  d E =-.815765E-19  mag=    15.0000

band   171 # energy    1.32955953 # occ.  1.00000000
ion      s     py     pz     px    dxy    dyz    dz2    dxz  x2-y2  fy3x2   fxyz   fyz2    fz3   fxz2   fzx2    fx3    tot
    1  0.000  0.004  0.004  0.000  0.000  0.000  0.000  0.000  0.000  0.000  0.000  0.000  0.000  0.000  0.000  0.000  0.008
    2  0.002  0.013  0.030  0.000  0.000  0.000  0.000  0.000  0.000  0.000  0.000  0.000  0.000  0.000  0.000  0.000  0.045
    3  0.000  0.000  0.000  0.000  0.000  0.000  0.000  0.000  0.000  0.000  0.000  0.000  0.000  0.000  0.000  0.000  0.000
    4  0.000  0.000  0.000  0.001  0.000  0.000  0.000  0.000  0.000  0.000  0.000  0.000  0.000  0.000  0.000  0.000  0.001
    5  0.000  0.000  0.000  0.000  0.000  0.000  0.000  0.000  0.000  0.000  0.000  0.000  0.000  0.000  0.000  0.000  0.001
    6  0.001  0.064  0.003  0.000  0.000  0.000  0.000  0.000  0.000  0.000  0.000  0.000  0.000  0.000  0.000  0.000  0.068
    7  0.000  0.000  0.006  0.001  0.000  0.000  0.000  0.000  0.000  0.000  0.000  0.000  0.000  0.000  0.000  0.000  0.007
    8  0.001  0.024  0.002  0.016  0.000  0.000  0.000  0.000  0.000  0.000  0.000  0.000  0.000  0.000  0.000  0.000  0.044
    9  0.000  0.000  0.000  0.000  0.000  0.000  0.000  0.000  0.000  0.000  0.000  0.000  0.000  0.000  0.000  0.000  0.001
   10  0.000  0.000  0.000  0.000  0.000  0.000  0.000  0.000  0.000  0.000  0.000  0.000  0.000  0.000  0.000  0.000  0.001
   11  0.000  0.008  0.000  0.001  0.000  0.000  0.000  0.000  0.000  0.000  0.000  0.000  0.000  0.000  0.000  0.000  0.010
   12  0.002  0.000  0.024  0.027  0.000  0.000  0.000  0.000  0.000  0.000  0.000  0.000  0.000  0.000  0.000  0.000  0.052
   13  0.000  0.000  0.000  0.000  0.000  0.000  0.000  0.000  0.000  0.000  0.000  0.000  0.000  0.000  0.000  0.000  0.000
   14  0.000  0.000  0.000  0.000  0.000  0.000  0.000  0.000  0.000  0.000  0.000  0.000  0.000  0.000  0.000  0.000  0.000
   15  0.000  0.008  0.003  0.001  0.000  0.000  0.000  0.000  0.000  0.000  0.000  0.000  0.000  0.000  0.000  0.000  0.013
   16  0.000  0.000  0.000  0.000  0.000  0.000  0.000  0.000  0.000  0.000  0.000  0.000  0.000  0.000  0.000  0.000  0.001
   17  0.000  0.000  0.000  0.000  0.000  0.000  0.000  0.000  0.000  0.000  0.000  0.000  0.000  0.000  0.000  0.000  0.000
   18  0.000  0.000  0.000  0.000  0.000  0.000  0.000  0.000  0.000  0.000  0.000  0.000  0.000  0.000  0.000  0.000  0.000
   19  0.000  0.000  0.000  0.000  0.000  0.000  0.000  0.000  0.000  0.000  0.000  0.000  0.000  0.000  0.000  0.000  0.000
   20  0.000  0.001  0.001  0.000  0.000  0.000  0.000  0.000  0.000  0.000  0.000  0.000  0.000  0.000  0.000  0.000  0.002
   21  0.000  0.000  0.000  0.000  0.000  0.000  0.000  0.000  0.000  0.000  0.000  0.000  0.000  0.000  0.000  0.000  0.001
   22  0.000  0.016  0.000  0.000  0.000  0.000  0.000  0.000  0.000  0.000  0.000  0.000  0.000  0.000  0.000  0.000  0.016
   23  0.000  0.000  0.001  0.000  0.000  0.000  0.000  0.000  0.000  0.000  0.000  0.000  0.000  0.000  0.000  0.000  0.002
   24  0.000  0.005  0.000  0.001  0.000  0.000  0.000  0.000  0.000  0.000  0.000  0.000  0.000  0.000  0.000  0.000  0.007
   25  0.000  0.006  0.003  0.000  0.000  0.000  0.000  0.000  0.000  0.000  0.000  0.000  0.000  0.000  0.000  0.000  0.009
   26  0.001  0.008  0.002  0.018  0.000  0.000  0.000  0.000  0.000  0.000  0.000  0.000  0.000  0.000  0.000  0.000  0.029
   27  0.000  0.001  0.000  0.000  0.000  0.000  0.000  0.000  0.000  0.000  0.000  0.000  0.000  0.000  0.000  0.000  0.001
   28  0.000  0.000  0.000  0.001  0.000  0.000  0.000  0.000  0.000  0.000  0.000  0.000  0.000  0.000  0.000  0.000  0.001
   29  0.023  0.010  0.002  0.000  0.000  0.000  0.000  0.000  0.000  0.000  0.000  0.000  0.000  0.000  0.000  0.000  0.037
   30  0.002  0.000  0.000  0.000  0.000  0.000  0.000  0.000  0.000  0.000  0.000  0.000  0.000  0.000  0.000  0.000  0.003
   31  0.038  0.007  0.000  0.002  0.000  0.000  0.000  0.000  0.000  0.000  0.000  0.000  0.000  0.000  0.000  0.000  0.047
   32  0.224  0.017  0.000  0.028  0.000  0.000  0.000  0.000  0.000  0.000  0.000  0.000  0.000  0.000  0.000  0.000  0.269
   33  0.000  0.000  0.001  0.000  0.000  0.000  0.000  0.002  0.000  0.000  0.001  0.000  0.000  0.002  0.001  0.000  0.009
   34  0.000  0.000  0.000  0.000  0.001  0.000  0.000  0.000  0.000  0.001  0.000  0.000  0.000  0.000  0.000  0.000  0.004
   35  0.000  0.001  0.000  0.000  0.002  0.002  0.000  0.000  0.000  0.001  0.000  0.000  0.000  0.000  0.000  0.001  0.008
   36  0.000  0.000  0.001  0.000  0.000  0.000  0.001  0.000  0.000  0.001  0.000  0.005  0.001  0.002  0.000  0.001  0.013
   37  0.000  0.000  0.000  0.000  0.000  0.000  0.000  0.000  0.000  0.000  0.000  0.000  0.000  0.000  0.000  0.000  0.001
tot    0.294  0.196  0.086  0.100  0.003  0.003  0.003  0.003  0.001  0.003  0.001  0.007  0.002  0.004  0.002  0.002  0.710
```

The filled states of r²SCAN+U, per eV and atom, summed from VASP's projections with a Gaussian of standard deviation 0.15 eV, and the two spectra in barns per eV and atom, are below. Rows with next to no filled states are left out.

| Binding energy (eV) | F s | F p | Ge s | Ge p | Ge d | Np s | Np p | Np d | Np f | At 1.5 keV | At 6 keV |
| --- | --- | --- | --- | --- | --- | --- | --- | --- | --- | --- | --- |
| -0.4 | 0.000 | 0.000 | 0.000 | 0.000 | 0.000 | 0.000 | 0.000 | 0.000 | 0.000 | 9.24 | 0.389 |
| -0.2 | 0.000 | 0.010 | 0.009 | 0.002 | 0.000 | 0.000 | 0.000 | 0.000 | 0.000 | 30 | 1.26 |
| 0.0 | 0.001 | 0.043 | 0.038 | 0.010 | 0.000 | 0.000 | 0.001 | 0.001 | 0.002 | 59.5 | 2.48 |
| 0.2 | 0.001 | 0.049 | 0.042 | 0.012 | 0.000 | 0.000 | 0.001 | 0.001 | 0.002 | 83.5 | 3.45 |
| 0.4 | 0.002 | 0.064 | 0.052 | 0.016 | 0.000 | 0.000 | 0.001 | 0.001 | 0.003 | 98.2 | 4.01 |
| 0.6 | 0.002 | 0.069 | 0.055 | 0.017 | 0.000 | 0.000 | 0.001 | 0.001 | 0.003 | 100 | 4.03 |
| 0.8 | 0.002 | 0.059 | 0.042 | 0.013 | 0.000 | 0.000 | 0.001 | 0.001 | 0.003 | 85.9 | 3.38 |
| 1.0 | 0.001 | 0.043 | 0.027 | 0.009 | 0.000 | 0.000 | 0.001 | 0.001 | 0.003 | 60.3 | 2.29 |
| 1.2 | 0.000 | 0.013 | 0.008 | 0.003 | 0.000 | 0.000 | 0.000 | 0.000 | 0.001 | 41.7 | 1.29 |
| 1.4 | 0.000 | 0.008 | 0.001 | 0.000 | 0.000 | 0.000 | 0.000 | 0.000 | 0.004 | 63.5 | 1.13 |
| 1.6 | 0.000 | 0.040 | 0.000 | 0.000 | 0.000 | 0.000 | 0.001 | 0.001 | 0.021 | 160 | 2.33 |
| 1.8 | 0.000 | 0.107 | 0.001 | 0.000 | 0.000 | 0.000 | 0.002 | 0.002 | 0.053 | 355 | 5.01 |
| 2.0 | 0.000 | 0.297 | 0.001 | 0.001 | 0.000 | 0.000 | 0.003 | 0.003 | 0.122 | 620 | 8.72 |
| 2.2 | 0.001 | 0.524 | 0.002 | 0.001 | 0.000 | 0.001 | 0.007 | 0.005 | 0.176 | 834 | 11.8 |
| 2.4 | 0.001 | 0.706 | 0.002 | 0.001 | 0.000 | 0.001 | 0.009 | 0.005 | 0.170 | 905 | 13 |
| 2.6 | 0.001 | 0.947 | 0.002 | 0.001 | 0.001 | 0.001 | 0.011 | 0.006 | 0.142 | 870 | 12.7 |
| 2.8 | 0.001 | 1.255 | 0.002 | 0.002 | 0.002 | 0.001 | 0.015 | 0.007 | 0.113 | 814 | 12.3 |
| 3.0 | 0.001 | 1.368 | 0.003 | 0.003 | 0.002 | 0.001 | 0.018 | 0.009 | 0.104 | 777 | 12.2 |
| 3.2 | 0.001 | 1.226 | 0.003 | 0.004 | 0.002 | 0.001 | 0.018 | 0.010 | 0.101 | 754 | 12.3 |
| 3.4 | 0.002 | 1.068 | 0.003 | 0.005 | 0.003 | 0.001 | 0.019 | 0.012 | 0.103 | 746 | 12.5 |
| 3.6 | 0.002 | 0.953 | 0.003 | 0.005 | 0.003 | 0.002 | 0.018 | 0.014 | 0.107 | 757 | 12.7 |
| 3.8 | 0.002 | 0.854 | 0.003 | 0.005 | 0.003 | 0.002 | 0.016 | 0.015 | 0.120 | 779 | 13 |
| 4.0 | 0.002 | 0.757 | 0.003 | 0.006 | 0.003 | 0.002 | 0.014 | 0.016 | 0.130 | 789 | 13 |
| 4.2 | 0.002 | 0.689 | 0.003 | 0.007 | 0.003 | 0.003 | 0.012 | 0.018 | 0.122 | 776 | 12.8 |
| 4.4 | 0.003 | 0.668 | 0.003 | 0.007 | 0.003 | 0.003 | 0.010 | 0.022 | 0.118 | 759 | 12.6 |
| 4.6 | 0.003 | 0.662 | 0.003 | 0.008 | 0.003 | 0.004 | 0.009 | 0.027 | 0.124 | 731 | 12.2 |
| 4.8 | 0.002 | 0.614 | 0.003 | 0.010 | 0.003 | 0.003 | 0.008 | 0.028 | 0.103 | 662 | 11.3 |
| 5.0 | 0.002 | 0.597 | 0.002 | 0.014 | 0.004 | 0.004 | 0.007 | 0.031 | 0.078 | 564 | 9.97 |
| 5.2 | 0.002 | 0.575 | 0.002 | 0.018 | 0.004 | 0.004 | 0.005 | 0.035 | 0.058 | 470 | 8.74 |
| 5.4 | 0.002 | 0.563 | 0.002 | 0.023 | 0.005 | 0.005 | 0.004 | 0.038 | 0.041 | 390 | 7.64 |
| 5.6 | 0.002 | 0.503 | 0.001 | 0.022 | 0.004 | 0.006 | 0.003 | 0.037 | 0.031 | 310 | 6.33 |
| 5.8 | 0.001 | 0.301 | 0.001 | 0.010 | 0.002 | 0.005 | 0.001 | 0.026 | 0.025 | 216 | 4.5 |
| 6.0 | 0.000 | 0.101 | 0.000 | 0.002 | 0.000 | 0.002 | 0.001 | 0.010 | 0.013 | 118 | 2.46 |
| 6.2 | 0.000 | 0.014 | 0.000 | 0.000 | 0.000 | 0.000 | 0.000 | 0.002 | 0.002 | 45.7 | 0.941 |
| 6.4 | 0.000 | 0.001 | 0.000 | 0.000 | 0.000 | 0.000 | 0.000 | 0.000 | 0.000 | 11.5 | 0.234 |
| 7.0 | 0.000 | 0.007 | 0.004 | 0.000 | 0.000 | 0.000 | 0.000 | 0.000 | 0.000 | 19.7 | 0.87 |
| 7.2 | 0.003 | 0.045 | 0.025 | 0.001 | 0.000 | 0.000 | 0.001 | 0.001 | 0.000 | 45 | 1.99 |
| 7.4 | 0.004 | 0.075 | 0.043 | 0.002 | 0.000 | 0.000 | 0.001 | 0.002 | 0.001 | 68.1 | 3 |
| 7.6 | 0.005 | 0.076 | 0.046 | 0.002 | 0.000 | 0.000 | 0.001 | 0.001 | 0.001 | 77.8 | 3.43 |
| 7.8 | 0.004 | 0.068 | 0.042 | 0.002 | 0.000 | 0.000 | 0.001 | 0.001 | 0.001 | 78.3 | 3.49 |
| 8.0 | 0.004 | 0.077 | 0.047 | 0.003 | 0.000 | 0.000 | 0.001 | 0.001 | 0.001 | 75.1 | 3.38 |
| 8.2 | 0.003 | 0.072 | 0.045 | 0.003 | 0.000 | 0.000 | 0.001 | 0.001 | 0.000 | 62.3 | 2.82 |
| 8.4 | 0.002 | 0.032 | 0.021 | 0.001 | 0.000 | 0.000 | 0.000 | 0.000 | 0.000 | 37.6 | 1.7 |
| 8.6 | 0.000 | 0.003 | 0.002 | 0.000 | 0.000 | 0.000 | 0.000 | 0.000 | 0.000 | 14.4 | 0.654 |
| 16.4 | 0.000 | 0.000 | 0.000 | 0.000 | 0.000 | 0.000 | 0.001 | 0.000 | 0.000 | 18.9 | 1.29 |
| 16.6 | 0.003 | 0.000 | 0.000 | 0.000 | 0.000 | 0.000 | 0.017 | 0.000 | 0.000 | 70.8 | 4.84 |
| 16.8 | 0.016 | 0.002 | 0.000 | 0.000 | 0.000 | 0.000 | 0.089 | 0.000 | 0.000 | 170 | 11.6 |
| 17.0 | 0.029 | 0.003 | 0.000 | 0.000 | 0.000 | 0.000 | 0.171 | 0.000 | 0.000 | 286 | 19.7 |
| 17.2 | 0.039 | 0.006 | 0.000 | 0.000 | 0.000 | 0.000 | 0.235 | 0.000 | 0.000 | 369 | 25.5 |
| 17.4 | 0.038 | 0.007 | 0.000 | 0.000 | 0.000 | 0.000 | 0.245 | 0.000 | 0.000 | 387 | 26.8 |
| 17.6 | 0.025 | 0.005 | 0.000 | 0.000 | 0.000 | 0.000 | 0.181 | 0.000 | 0.000 | 380 | 26.4 |
| 17.8 | 0.033 | 0.006 | 0.000 | 0.000 | 0.000 | 0.000 | 0.216 | 0.000 | 0.000 | 430 | 29.8 |
| 18.0 | 0.051 | 0.009 | 0.000 | 0.000 | 0.000 | 0.000 | 0.317 | 0.000 | 0.000 | 534 | 36.9 |
| 18.2 | 0.060 | 0.011 | 0.000 | 0.000 | 0.000 | 0.000 | 0.392 | 0.000 | 0.000 | 595 | 41.3 |
| 18.4 | 0.050 | 0.011 | 0.000 | 0.000 | 0.000 | 0.000 | 0.347 | 0.000 | 0.000 | 538 | 37.4 |
| 18.6 | 0.027 | 0.006 | 0.000 | 0.000 | 0.000 | 0.000 | 0.208 | 0.000 | 0.000 | 401 | 28.1 |
| 18.8 | 0.018 | 0.004 | 0.000 | 0.000 | 0.000 | 0.000 | 0.139 | 0.000 | 0.000 | 290 | 20.4 |
| 19.0 | 0.016 | 0.004 | 0.000 | 0.000 | 0.000 | 0.000 | 0.133 | 0.000 | 0.000 | 248 | 17.6 |
| 19.2 | 0.014 | 0.005 | 0.000 | 0.000 | 0.000 | 0.000 | 0.154 | 0.000 | 0.000 | 241 | 17.3 |
| 19.4 | 0.011 | 0.006 | 0.000 | 0.000 | 0.000 | 0.000 | 0.158 | 0.000 | 0.000 | 213 | 15.5 |
| 19.6 | 0.005 | 0.004 | 0.000 | 0.000 | 0.000 | 0.000 | 0.093 | 0.000 | 0.000 | 144 | 10.6 |
| 19.8 | 0.001 | 0.001 | 0.000 | 0.000 | 0.000 | 0.000 | 0.022 | 0.000 | 0.000 | 66.4 | 4.92 |
| 20.0 | 0.000 | 0.000 | 0.000 | 0.000 | 0.000 | 0.000 | 0.002 | 0.000 | 0.000 | 19.6 | 1.46 |
| 22.2 | 0.008 | 0.000 | 0.000 | 0.000 | 0.007 | 0.000 | 0.000 | 0.000 | 0.000 | 99.7 | 1.32 |
| 22.4 | 0.063 | 0.000 | 0.000 | 0.000 | 0.057 | 0.000 | 0.000 | 0.000 | 0.000 | 295 | 3.95 |
| 22.6 | 0.172 | 0.000 | 0.000 | 0.001 | 0.164 | 0.000 | 0.003 | 0.001 | 0.000 | 606 | 8.32 |
| 22.8 | 0.312 | 0.001 | 0.000 | 0.002 | 0.288 | 0.001 | 0.010 | 0.002 | 0.001 | 935 | 13.2 |
| 23.0 | 0.383 | 0.001 | 0.000 | 0.001 | 0.279 | 0.001 | 0.013 | 0.003 | 0.001 | 1250 | 17.4 |
| 23.2 | 0.444 | 0.001 | 0.001 | 0.001 | 0.377 | 0.001 | 0.014 | 0.004 | 0.001 | 1720 | 21.5 |
| 23.4 | 0.418 | 0.001 | 0.001 | 0.000 | 0.992 | 0.001 | 0.018 | 0.004 | 0.001 | 2350 | 26.2 |
| 23.6 | 0.499 | 0.002 | 0.001 | 0.000 | 1.290 | 0.002 | 0.030 | 0.005 | 0.001 | 2650 | 29.8 |
| 23.8 | 0.541 | 0.002 | 0.001 | 0.000 | 0.777 | 0.002 | 0.038 | 0.004 | 0.001 | 2340 | 30.7 |
| 24.0 | 0.564 | 0.002 | 0.002 | 0.001 | 0.306 | 0.001 | 0.051 | 0.003 | 0.001 | 1860 | 31.5 |
| 24.2 | 0.670 | 0.003 | 0.004 | 0.002 | 0.189 | 0.001 | 0.065 | 0.002 | 0.001 | 1660 | 34.5 |
| 24.4 | 0.726 | 0.003 | 0.004 | 0.004 | 0.233 | 0.001 | 0.066 | 0.001 | 0.001 | 1600 | 35.7 |
| 24.6 | 0.642 | 0.002 | 0.003 | 0.003 | 0.254 | 0.000 | 0.060 | 0.000 | 0.001 | 1360 | 30.3 |
| 24.8 | 0.309 | 0.001 | 0.001 | 0.002 | 0.124 | 0.000 | 0.034 | 0.000 | 0.000 | 846 | 18.9 |
| 25.0 | 0.045 | 0.000 | 0.000 | 0.000 | 0.017 | 0.000 | 0.006 | 0.000 | 0.000 | 346 | 7.82 |
| 25.2 | 0.002 | 0.000 | 0.000 | 0.000 | 0.000 | 0.000 | 0.000 | 0.000 | 0.000 | 86.3 | 1.99 |

The peaks at 1.5 keV are below. A peak's place in LAK is the energy that has the same share of the electrons above it.

| Phase | Binding energy (eV) | In LAK (eV) | Height (b/eV per atom) | Made of |
| --- | --- | --- | --- | --- |
| F3-1 | 0.5 ± <0.1 | 0.5 | 101 | Ge s 55%, Ge p 15%, Np f 14% |
| F3-1 | 2.4 ± 0.2 | 2.6 | 905 | Np f 84%, F p 12% |
| F3-1 | 4.0 ± 0.2 | 4.2 | 789 | Np f 75%, F p 15% |
| F3-1 | 7.7 ± 0.1 | 7.8 | 78.6 | Ge s 63%, F p 14% |
| F3-1 | 18.2 ± 0.1 | 18.3 | 595 | Np p 86%, F s 13% |
| F3-1 | 23.6 ± 0.4 | 24.0 | 2650 | Ge d 69%, F s 29% |

### NpF4, a competing phase

In r²SCAN+U, on a 4×4×4 mesh, the highest filled level is at 0.6057 eV. The settings and the last cycles are below, and then, as a sample of VASP's projections, those of the highest filled band of spin up at the first k-point. The atoms are 24 F, 6 Np, in that order.

```
ENCUT = 500
ISMEAR = 0
SIGMA = 0.03
ISPIN = 2
LDAU = True
LDAUL = -1 3
LDAUU = 0.0 5.3
METAGGA = R2SCAN
LORBIT = 1
RWIGS = 0.85 1.45

       N       E                     dE             d eps       ncg     rms          rms(c)
DAV:  33    -0.685341180380E+03   -0.17453E-03   -0.75818E-04 15488   0.862E-02    0.474E-02
DAV:  34    -0.685341174469E+03    0.59104E-05   -0.41892E-05 14600   0.257E-02
   1 F= -.68534117E+03 E0= -.68534117E+03  d E =-.499806E-19  mag=    18.0000

band   138 # energy    0.60571109 # occ.  1.00000000
ion      s     py     pz     px    dxy    dyz    dz2    dxz  x2-y2  fy3x2   fxyz   fyz2    fz3   fxz2   fzx2    fx3    tot
    1  0.000  0.000  0.005  0.004  0.000  0.000  0.000  0.000  0.000  0.000  0.000  0.000  0.000  0.000  0.000  0.000  0.010
    2  0.000  0.005  0.000  0.005  0.000  0.000  0.000  0.000  0.000  0.000  0.000  0.000  0.000  0.000  0.000  0.000  0.010
    3  0.000  0.000  0.000  0.006  0.000  0.000  0.000  0.000  0.000  0.000  0.000  0.000  0.000  0.000  0.000  0.000  0.007
    4  0.000  0.001  0.000  0.027  0.000  0.000  0.000  0.000  0.000  0.000  0.000  0.000  0.000  0.000  0.000  0.000  0.029
    5  0.000  0.024  0.001  0.004  0.000  0.000  0.000  0.000  0.000  0.000  0.000  0.000  0.000  0.000  0.000  0.000  0.029
    6  0.000  0.001  0.007  0.014  0.000  0.000  0.000  0.000  0.000  0.000  0.000  0.000  0.000  0.000  0.000  0.000  0.023
    7  0.000  0.000  0.000  0.050  0.000  0.000  0.000  0.000  0.000  0.000  0.000  0.000  0.000  0.000  0.000  0.000  0.050
    8  0.000  0.001  0.007  0.014  0.000  0.000  0.000  0.000  0.000  0.000  0.000  0.000  0.000  0.000  0.000  0.000  0.023
    9  0.000  0.024  0.001  0.004  0.000  0.000  0.000  0.000  0.000  0.000  0.000  0.000  0.000  0.000  0.000  0.000  0.029
   10  0.000  0.001  0.000  0.027  0.000  0.000  0.000  0.000  0.000  0.000  0.000  0.000  0.000  0.000  0.000  0.000  0.029
   11  0.000  0.000  0.000  0.006  0.000  0.000  0.000  0.000  0.000  0.000  0.000  0.000  0.000  0.000  0.000  0.000  0.007
   12  0.000  0.005  0.000  0.005  0.000  0.000  0.000  0.000  0.000  0.000  0.000  0.000  0.000  0.000  0.000  0.000  0.010
   13  0.000  0.000  0.005  0.004  0.000  0.000  0.000  0.000  0.000  0.000  0.000  0.000  0.000  0.000  0.000  0.000  0.010
   14  0.000  0.005  0.000  0.005  0.000  0.000  0.000  0.000  0.000  0.000  0.000  0.000  0.000  0.000  0.000  0.000  0.010
   15  0.000  0.000  0.000  0.006  0.000  0.000  0.000  0.000  0.000  0.000  0.000  0.000  0.000  0.000  0.000  0.000  0.007
   16  0.000  0.001  0.000  0.027  0.000  0.000  0.000  0.000  0.000  0.000  0.000  0.000  0.000  0.000  0.000  0.000  0.029
   17  0.000  0.024  0.001  0.004  0.000  0.000  0.000  0.000  0.000  0.000  0.000  0.000  0.000  0.000  0.000  0.000  0.029
   18  0.000  0.001  0.007  0.014  0.000  0.000  0.000  0.000  0.000  0.000  0.000  0.000  0.000  0.000  0.000  0.000  0.023
   19  0.000  0.000  0.000  0.050  0.000  0.000  0.000  0.000  0.000  0.000  0.000  0.000  0.000  0.000  0.000  0.000  0.050
   20  0.000  0.001  0.007  0.014  0.000  0.000  0.000  0.000  0.000  0.000  0.000  0.000  0.000  0.000  0.000  0.000  0.023
   21  0.000  0.024  0.001  0.004  0.000  0.000  0.000  0.000  0.000  0.000  0.000  0.000  0.000  0.000  0.000  0.000  0.029
   22  0.000  0.001  0.000  0.027  0.000  0.000  0.000  0.000  0.000  0.000  0.000  0.000  0.000  0.000  0.000  0.000  0.029
   23  0.000  0.000  0.000  0.006  0.000  0.000  0.000  0.000  0.000  0.000  0.000  0.000  0.000  0.000  0.000  0.000  0.007
   24  0.000  0.005  0.000  0.005  0.000  0.000  0.000  0.000  0.000  0.000  0.000  0.000  0.000  0.000  0.000  0.000  0.010
   25  0.000  0.000  0.000  0.003  0.000  0.000  0.000  0.000  0.000  0.003  0.000  0.011  0.026  0.009  0.004  0.023  0.080
   26  0.000  0.000  0.000  0.001  0.000  0.000  0.000  0.000  0.000  0.000  0.000  0.000  0.012  0.001  0.007  0.014  0.035
   27  0.000  0.000  0.000  0.003  0.000  0.000  0.000  0.000  0.000  0.003  0.000  0.011  0.026  0.009  0.004  0.023  0.080
   28  0.000  0.000  0.000  0.003  0.000  0.000  0.000  0.000  0.000  0.003  0.000  0.011  0.026  0.009  0.004  0.023  0.080
   29  0.000  0.000  0.000  0.001  0.000  0.000  0.000  0.000  0.000  0.000  0.000  0.000  0.012  0.001  0.007  0.014  0.035
   30  0.000  0.000  0.000  0.003  0.000  0.000  0.000  0.000  0.000  0.003  0.000  0.011  0.026  0.009  0.004  0.023  0.080
tot    0.000  0.131  0.046  0.343  0.000  0.001  0.000  0.000  0.002  0.010  0.001  0.045  0.127  0.038  0.030  0.120  0.894
```

In LAK+U, on a 4×4×4 mesh, the highest filled level is at 0.6131 eV. The settings and the last cycles are below, and then, as a sample of VASP's projections, those of the highest filled band of spin up at the first k-point. The atoms are 24 F, 6 Np, in that order.

```
ENCUT = 500
ISMEAR = 0
SIGMA = 0.03
ISPIN = 2
LDAU = True
LDAUL = -1 3
LDAUU = 0.0 5.3
METAGGA = LAK
LORBIT = 1
RWIGS = 0.85 1.45

       N       E                     dE             d eps       ncg     rms          rms(c)
DAV:  87     0.133267860171E+03   -0.11871E-04   -0.35857E-04 20128   0.113E-01    0.205E-02
DAV:  88     0.133267882000E+03    0.21829E-04   -0.15088E-04 14208   0.552E-02
   1 F= 0.13326788E+03 E0= 0.13326788E+03  d E =-.628976E-24  mag=    18.0000

band   138 # energy    0.61309845 # occ.  1.00000000
ion      s     py     pz     px    dxy    dyz    dz2    dxz  x2-y2  fy3x2   fxyz   fyz2    fz3   fxz2   fzx2    fx3    tot
    1  0.000  0.023  0.000  0.007  0.000  0.000  0.000  0.000  0.000  0.000  0.000  0.000  0.000  0.000  0.000  0.000  0.030
    2  0.000  0.036  0.001  0.002  0.000  0.000  0.000  0.000  0.000  0.000  0.000  0.000  0.000  0.000  0.000  0.000  0.040
    3  0.000  0.016  0.000  0.002  0.000  0.000  0.000  0.000  0.000  0.000  0.000  0.000  0.000  0.000  0.000  0.000  0.018
    4  0.000  0.003  0.000  0.003  0.000  0.000  0.000  0.000  0.000  0.000  0.000  0.000  0.000  0.000  0.000  0.000  0.006
    5  0.000  0.004  0.002  0.001  0.000  0.000  0.000  0.000  0.000  0.000  0.000  0.000  0.000  0.000  0.000  0.000  0.007
    6  0.000  0.032  0.003  0.001  0.000  0.000  0.000  0.000  0.000  0.000  0.000  0.000  0.000  0.000  0.000  0.000  0.036
    7  0.000  0.007  0.000  0.000  0.000  0.000  0.000  0.000  0.000  0.000  0.000  0.000  0.000  0.000  0.000  0.000  0.007
    8  0.000  0.032  0.003  0.001  0.000  0.000  0.000  0.000  0.000  0.000  0.000  0.000  0.000  0.000  0.000  0.000  0.036
    9  0.000  0.004  0.002  0.001  0.000  0.000  0.000  0.000  0.000  0.000  0.000  0.000  0.000  0.000  0.000  0.000  0.007
   10  0.000  0.003  0.000  0.003  0.000  0.000  0.000  0.000  0.000  0.000  0.000  0.000  0.000  0.000  0.000  0.000  0.006
   11  0.000  0.016  0.000  0.002  0.000  0.000  0.000  0.000  0.000  0.000  0.000  0.000  0.000  0.000  0.000  0.000  0.018
   12  0.000  0.036  0.001  0.002  0.000  0.000  0.000  0.000  0.000  0.000  0.000  0.000  0.000  0.000  0.000  0.000  0.040
   13  0.000  0.023  0.000  0.007  0.000  0.000  0.000  0.000  0.000  0.000  0.000  0.000  0.000  0.000  0.000  0.000  0.030
   14  0.000  0.036  0.001  0.002  0.000  0.000  0.000  0.000  0.000  0.000  0.000  0.000  0.000  0.000  0.000  0.000  0.040
   15  0.000  0.016  0.000  0.002  0.000  0.000  0.000  0.000  0.000  0.000  0.000  0.000  0.000  0.000  0.000  0.000  0.018
   16  0.000  0.003  0.000  0.003  0.000  0.000  0.000  0.000  0.000  0.000  0.000  0.000  0.000  0.000  0.000  0.000  0.006
   17  0.000  0.004  0.002  0.001  0.000  0.000  0.000  0.000  0.000  0.000  0.000  0.000  0.000  0.000  0.000  0.000  0.007
   18  0.000  0.032  0.003  0.001  0.000  0.000  0.000  0.000  0.000  0.000  0.000  0.000  0.000  0.000  0.000  0.000  0.036
   19  0.000  0.007  0.000  0.000  0.000  0.000  0.000  0.000  0.000  0.000  0.000  0.000  0.000  0.000  0.000  0.000  0.007
   20  0.000  0.032  0.003  0.001  0.000  0.000  0.000  0.000  0.000  0.000  0.000  0.000  0.000  0.000  0.000  0.000  0.036
   21  0.000  0.004  0.002  0.001  0.000  0.000  0.000  0.000  0.000  0.000  0.000  0.000  0.000  0.000  0.000  0.000  0.007
   22  0.000  0.003  0.000  0.003  0.000  0.000  0.000  0.000  0.000  0.000  0.000  0.000  0.000  0.000  0.000  0.000  0.006
   23  0.000  0.016  0.000  0.002  0.000  0.000  0.000  0.000  0.000  0.000  0.000  0.000  0.000  0.000  0.000  0.000  0.018
   24  0.000  0.036  0.001  0.002  0.000  0.000  0.000  0.000  0.000  0.000  0.000  0.000  0.000  0.000  0.000  0.000  0.040
   25  0.000  0.003  0.000  0.000  0.000  0.000  0.000  0.000  0.000  0.000  0.011  0.011  0.004  0.000  0.015  0.006  0.052
   26  0.000  0.005  0.000  0.000  0.000  0.000  0.000  0.000  0.000  0.029  0.053  0.006  0.000  0.000  0.000  0.000  0.093
   27  0.000  0.003  0.000  0.000  0.000  0.000  0.000  0.000  0.000  0.000  0.011  0.011  0.004  0.000  0.015  0.006  0.052
   28  0.000  0.003  0.000  0.000  0.000  0.000  0.000  0.000  0.000  0.000  0.011  0.011  0.004  0.000  0.015  0.006  0.052
   29  0.000  0.005  0.000  0.000  0.000  0.000  0.000  0.000  0.000  0.029  0.053  0.006  0.000  0.000  0.000  0.000  0.093
   30  0.000  0.003  0.000  0.000  0.000  0.000  0.000  0.000  0.000  0.000  0.011  0.011  0.004  0.000  0.015  0.006  0.052
tot    0.000  0.451  0.026  0.047  0.000  0.000  0.000  0.000  0.000  0.059  0.152  0.059  0.017  0.001  0.058  0.024  0.895
```

The filled states of r²SCAN+U, per eV and atom, summed from VASP's projections with a Gaussian of standard deviation 0.15 eV, and the two spectra in barns per eV and atom, are below. Rows with next to no filled states are left out.

| Binding energy (eV) | F s | F p | Np s | Np p | Np d | Np f | At 1.5 keV | At 6 keV |
| --- | --- | --- | --- | --- | --- | --- | --- | --- |
| -0.4 | 0.000 | 0.001 | 0.000 | 0.000 | 0.000 | 0.001 | 90.4 | 1.23 |
| -0.2 | 0.000 | 0.036 | 0.000 | 0.001 | 0.000 | 0.025 | 354 | 4.77 |
| 0.0 | 0.000 | 0.277 | 0.000 | 0.003 | 0.002 | 0.160 | 843 | 11.3 |
| 0.2 | 0.000 | 0.769 | 0.000 | 0.005 | 0.004 | 0.309 | 1290 | 17.2 |
| 0.4 | 0.001 | 1.184 | 0.000 | 0.007 | 0.004 | 0.283 | 1410 | 18.8 |
| 0.6 | 0.001 | 1.414 | 0.000 | 0.011 | 0.005 | 0.199 | 1250 | 17.4 |
| 0.8 | 0.001 | 1.443 | 0.000 | 0.019 | 0.007 | 0.151 | 1070 | 16.2 |
| 1.0 | 0.001 | 1.304 | 0.001 | 0.029 | 0.009 | 0.137 | 985 | 16.7 |
| 1.2 | 0.001 | 1.231 | 0.001 | 0.039 | 0.012 | 0.136 | 982 | 18 |
| 1.4 | 0.001 | 1.127 | 0.001 | 0.040 | 0.015 | 0.149 | 1030 | 19.2 |
| 1.6 | 0.001 | 0.985 | 0.002 | 0.035 | 0.018 | 0.178 | 1090 | 19.8 |
| 1.8 | 0.002 | 0.864 | 0.002 | 0.028 | 0.020 | 0.190 | 1120 | 19.7 |
| 2.0 | 0.002 | 0.788 | 0.003 | 0.024 | 0.022 | 0.181 | 1120 | 19.2 |
| 2.2 | 0.002 | 0.746 | 0.003 | 0.021 | 0.026 | 0.190 | 1110 | 18.9 |
| 2.4 | 0.002 | 0.703 | 0.004 | 0.019 | 0.031 | 0.187 | 1100 | 18.7 |
| 2.6 | 0.002 | 0.673 | 0.004 | 0.016 | 0.035 | 0.187 | 1080 | 18.3 |
| 2.8 | 0.002 | 0.659 | 0.005 | 0.012 | 0.040 | 0.184 | 1020 | 17.5 |
| 3.0 | 0.002 | 0.697 | 0.006 | 0.010 | 0.054 | 0.150 | 888 | 15.9 |
| 3.2 | 0.002 | 0.719 | 0.008 | 0.007 | 0.074 | 0.091 | 697 | 13.7 |
| 3.4 | 0.001 | 0.648 | 0.011 | 0.004 | 0.076 | 0.052 | 515 | 11.2 |
| 3.6 | 0.000 | 0.495 | 0.012 | 0.003 | 0.059 | 0.041 | 371 | 8.53 |
| 3.8 | 0.000 | 0.274 | 0.008 | 0.001 | 0.034 | 0.029 | 245 | 5.67 |
| 4.0 | 0.000 | 0.106 | 0.003 | 0.001 | 0.014 | 0.016 | 133 | 2.99 |
| 4.2 | 0.000 | 0.017 | 0.000 | 0.000 | 0.002 | 0.003 | 52.3 | 1.14 |
| 4.4 | 0.000 | 0.001 | 0.000 | 0.000 | 0.000 | 0.000 | 13.3 | 0.283 |
| 14.4 | 0.001 | 0.000 | 0.000 | 0.006 | 0.000 | 0.000 | 58.9 | 4.04 |
| 14.6 | 0.013 | 0.000 | 0.000 | 0.071 | 0.000 | 0.000 | 169 | 11.6 |
| 14.8 | 0.036 | 0.002 | 0.000 | 0.207 | 0.000 | 0.000 | 308 | 21.2 |
| 15.0 | 0.041 | 0.003 | 0.000 | 0.251 | 0.000 | 0.000 | 394 | 27.2 |
| 15.2 | 0.036 | 0.005 | 0.000 | 0.238 | 0.000 | 0.000 | 414 | 28.8 |
| 15.4 | 0.031 | 0.006 | 0.000 | 0.223 | 0.000 | 0.000 | 433 | 30.2 |
| 15.6 | 0.038 | 0.007 | 0.000 | 0.264 | 0.000 | 0.000 | 512 | 35.6 |
| 15.8 | 0.062 | 0.009 | 0.000 | 0.382 | 0.000 | 0.000 | 639 | 44.4 |
| 16.0 | 0.068 | 0.012 | 0.000 | 0.447 | 0.001 | 0.000 | 742 | 51.7 |
| 16.2 | 0.062 | 0.015 | 0.000 | 0.472 | 0.001 | 0.000 | 777 | 54.6 |
| 16.4 | 0.051 | 0.017 | 0.000 | 0.467 | 0.001 | 0.000 | 736 | 52.2 |
| 16.6 | 0.039 | 0.015 | 0.000 | 0.390 | 0.001 | 0.000 | 623 | 44.4 |
| 16.8 | 0.030 | 0.009 | 0.000 | 0.256 | 0.000 | 0.000 | 485 | 34.6 |
| 17.0 | 0.025 | 0.007 | 0.000 | 0.204 | 0.000 | 0.000 | 398 | 28.4 |
| 17.2 | 0.022 | 0.008 | 0.000 | 0.223 | 0.000 | 0.000 | 377 | 27.2 |
| 17.4 | 0.016 | 0.010 | 0.000 | 0.248 | 0.000 | 0.000 | 365 | 26.7 |
| 17.6 | 0.010 | 0.009 | 0.000 | 0.227 | 0.000 | 0.000 | 299 | 22.2 |
| 17.8 | 0.003 | 0.004 | 0.000 | 0.100 | 0.000 | 0.000 | 179 | 13.3 |
| 18.0 | 0.000 | 0.001 | 0.000 | 0.014 | 0.000 | 0.000 | 69.8 | 5.24 |
| 20.8 | 0.006 | 0.000 | 0.000 | 0.000 | 0.000 | 0.000 | 118 | 2.59 |
| 21.0 | 0.119 | 0.000 | 0.000 | 0.001 | 0.001 | 0.001 | 429 | 9.49 |
| 21.2 | 0.619 | 0.000 | 0.001 | 0.006 | 0.007 | 0.002 | 963 | 21.6 |
| 21.4 | 1.109 | 0.000 | 0.003 | 0.022 | 0.011 | 0.004 | 1410 | 32.6 |
| 21.6 | 0.986 | 0.000 | 0.003 | 0.044 | 0.009 | 0.003 | 1510 | 36.2 |
| 21.8 | 0.756 | 0.001 | 0.003 | 0.064 | 0.005 | 0.002 | 1370 | 35 |
| 22.0 | 0.692 | 0.001 | 0.002 | 0.086 | 0.003 | 0.001 | 1270 | 34.6 |
| 22.2 | 0.701 | 0.001 | 0.002 | 0.110 | 0.002 | 0.001 | 1200 | 35.4 |
| 22.4 | 0.620 | 0.001 | 0.001 | 0.114 | 0.001 | 0.001 | 1040 | 33.1 |
| 22.6 | 0.351 | 0.000 | 0.000 | 0.071 | 0.000 | 0.000 | 701 | 23.6 |
| 22.8 | 0.079 | 0.000 | 0.000 | 0.017 | 0.000 | 0.000 | 323 | 11.2 |
| 23.0 | 0.005 | 0.000 | 0.000 | 0.001 | 0.000 | 0.000 | 94.4 | 3.35 |

The peaks at 1.5 keV are below. A peak's place in LAK is the energy that has the same share of the electrons above it.

| Phase | Binding energy (eV) | In LAK (eV) | Height (b/eV per atom) | Made of |
| --- | --- | --- | --- | --- |
| NpF4 | 0.4 ± <0.1 | 0.4 | 1410 | Np f 87%, F p 12% |
| NpF4 | 1.8 ± <0.1 | 1.8 | 1120 | Np f 79%, F p 12% |
| NpF4 | 16.2 ± 0.1 | 16.1 | 777 | Np p 88%, F s 12% |
| NpF4 | 21.6 ± 0.6 | 22.2 | 1510 | F s 94% |

### GeF2, a competing phase

In r²SCAN, on a 6×5×4 mesh, the highest filled level is at -0.1703 eV. The settings and the last cycles are below, and then, as a sample of VASP's projections, those of the highest filled band at the first k-point. The atoms are 8 F, 4 Ge, in that order.

```
ENCUT = 500
ISMEAR = 0
SIGMA = 0.03
METAGGA = R2SCAN
LORBIT = 1
RWIGS = 0.85 1.2

       N       E                     dE             d eps       ncg     rms          rms(c)
DAV:   7    -0.106368755689E+03    0.28613E-04   -0.14536E-05  6192   0.127E-01    0.589E-03
DAV:   8    -0.106368751984E+03    0.37048E-05   -0.14896E-05  6008   0.767E-02
   1 F= -.10636875E+03 E0= -.10636875E+03  d E =-.200362E-12

band    56 # energy   -0.17026010 # occ.  2.00000000
ion      s     py     pz     px    dxy    dyz    dz2    dxz  x2-y2    tot
    1  0.000  0.018  0.003  0.012  0.000  0.000  0.000  0.000  0.000  0.033
    2  0.000  0.018  0.003  0.012  0.000  0.000  0.000  0.000  0.000  0.033
    3  0.000  0.018  0.003  0.012  0.000  0.000  0.000  0.000  0.000  0.033
    4  0.000  0.018  0.003  0.012  0.000  0.000  0.000  0.000  0.000  0.033
    5  0.000  0.017  0.001  0.016  0.000  0.000  0.000  0.000  0.000  0.034
    6  0.000  0.017  0.001  0.016  0.000  0.000  0.000  0.000  0.000  0.034
    7  0.000  0.017  0.001  0.016  0.000  0.000  0.000  0.000  0.000  0.034
    8  0.000  0.017  0.001  0.016  0.000  0.000  0.000  0.000  0.000  0.034
    9  0.072  0.005  0.000  0.024  0.000  0.000  0.000  0.000  0.000  0.101
   10  0.072  0.005  0.000  0.024  0.000  0.000  0.000  0.000  0.000  0.101
   11  0.072  0.005  0.000  0.024  0.000  0.000  0.000  0.000  0.000  0.101
   12  0.072  0.005  0.000  0.024  0.000  0.000  0.000  0.000  0.000  0.101
tot    0.288  0.160  0.015  0.208  0.001  0.000  0.000  0.000  0.001  0.673
```

In LAK, on a 6×5×4 mesh, the highest filled level is at 0.0517 eV. The settings and the last cycles are below, and then, as a sample of VASP's projections, those of the highest filled band at the first k-point. The atoms are 8 F, 4 Ge, in that order.

```
ENCUT = 500
ISMEAR = 0
SIGMA = 0.03
METAGGA = LAK
LORBIT = 1
RWIGS = 0.85 1.2

       N       E                     dE             d eps       ncg     rms          rms(c)
DAV:   8     0.114194051233E+02    0.44564E-04   -0.32893E-05  7528   0.104E-01    0.714E-03
DAV:   9     0.114194033930E+02   -0.17303E-05   -0.46267E-05  7632   0.541E-02
   1 F= 0.11419403E+02 E0= 0.11419403E+02  d E =-.212844E-18

band    56 # energy    0.05171342 # occ.  2.00000000
ion      s     py     pz     px    dxy    dyz    dz2    dxz  x2-y2    tot
    1  0.000  0.017  0.003  0.012  0.000  0.000  0.000  0.000  0.000  0.031
    2  0.000  0.017  0.003  0.012  0.000  0.000  0.000  0.000  0.000  0.031
    3  0.000  0.017  0.003  0.012  0.000  0.000  0.000  0.000  0.000  0.031
    4  0.000  0.017  0.003  0.012  0.000  0.000  0.000  0.000  0.000  0.031
    5  0.000  0.017  0.001  0.015  0.000  0.000  0.000  0.000  0.000  0.033
    6  0.000  0.017  0.001  0.015  0.000  0.000  0.000  0.000  0.000  0.033
    7  0.000  0.017  0.001  0.015  0.000  0.000  0.000  0.000  0.000  0.033
    8  0.000  0.017  0.001  0.015  0.000  0.000  0.000  0.000  0.000  0.033
    9  0.073  0.005  0.000  0.023  0.000  0.000  0.000  0.000  0.000  0.102
   10  0.074  0.005  0.000  0.024  0.000  0.000  0.000  0.000  0.000  0.103
   11  0.073  0.005  0.000  0.024  0.000  0.000  0.000  0.000  0.000  0.102
   12  0.073  0.005  0.000  0.024  0.000  0.000  0.000  0.000  0.000  0.103
tot    0.294  0.154  0.014  0.200  0.001  0.000  0.000  0.000  0.001  0.665
```

The filled states of r²SCAN, per eV and atom, summed from VASP's projections with a Gaussian of standard deviation 0.15 eV, and the two spectra in barns per eV and atom, are below. Rows with next to no filled states are left out.

| Binding energy (eV) | F s | F p | Ge s | Ge p | Ge d | At 1.5 keV | At 6 keV |
| --- | --- | --- | --- | --- | --- | --- | --- |
| -0.2 | 0.000 | 0.003 | 0.003 | 0.001 | 0.000 | 20.5 | 0.894 |
| 0.0 | 0.000 | 0.026 | 0.023 | 0.009 | 0.000 | 64.7 | 2.82 |
| 0.2 | 0.001 | 0.094 | 0.078 | 0.030 | 0.001 | 138 | 5.97 |
| 0.4 | 0.003 | 0.184 | 0.145 | 0.055 | 0.001 | 201 | 8.72 |
| 0.6 | 0.003 | 0.174 | 0.141 | 0.052 | 0.001 | 211 | 9.18 |
| 0.8 | 0.003 | 0.106 | 0.095 | 0.032 | 0.001 | 181 | 7.95 |
| 1.0 | 0.003 | 0.092 | 0.087 | 0.025 | 0.001 | 159 | 7.03 |
| 1.2 | 0.004 | 0.110 | 0.101 | 0.028 | 0.001 | 150 | 6.65 |
| 1.4 | 0.004 | 0.102 | 0.087 | 0.023 | 0.001 | 130 | 5.75 |
| 1.6 | 0.003 | 0.069 | 0.053 | 0.013 | 0.001 | 94.8 | 4.16 |
| 1.8 | 0.002 | 0.045 | 0.031 | 0.007 | 0.000 | 61.6 | 2.67 |
| 2.0 | 0.002 | 0.033 | 0.020 | 0.004 | 0.000 | 40 | 1.7 |
| 2.2 | 0.001 | 0.029 | 0.015 | 0.003 | 0.000 | 27.6 | 1.14 |
| 2.4 | 0.001 | 0.021 | 0.010 | 0.002 | 0.000 | 20.6 | 0.752 |
| 2.6 | 0.000 | 0.020 | 0.004 | 0.001 | 0.000 | 25.5 | 0.509 |
| 2.8 | 0.000 | 0.164 | 0.002 | 0.001 | 0.000 | 59.7 | 0.563 |
| 3.0 | 0.000 | 0.782 | 0.002 | 0.003 | 0.002 | 126 | 0.979 |
| 3.2 | 0.001 | 1.355 | 0.006 | 0.007 | 0.006 | 191 | 1.53 |
| 3.4 | 0.002 | 1.325 | 0.009 | 0.011 | 0.008 | 220 | 1.89 |
| 3.6 | 0.002 | 1.161 | 0.010 | 0.013 | 0.009 | 216 | 1.96 |
| 3.8 | 0.003 | 1.085 | 0.009 | 0.013 | 0.010 | 197 | 1.84 |
| 4.0 | 0.002 | 0.872 | 0.007 | 0.011 | 0.009 | 171 | 1.63 |
| 4.2 | 0.002 | 0.651 | 0.006 | 0.011 | 0.008 | 149 | 1.51 |
| 4.4 | 0.003 | 0.626 | 0.007 | 0.019 | 0.009 | 143 | 1.63 |
| 4.6 | 0.004 | 0.613 | 0.010 | 0.025 | 0.009 | 142 | 1.83 |
| 4.8 | 0.003 | 0.489 | 0.012 | 0.025 | 0.008 | 141 | 2 |
| 5.0 | 0.003 | 0.514 | 0.012 | 0.033 | 0.009 | 147 | 2.19 |
| 5.2 | 0.005 | 0.532 | 0.013 | 0.044 | 0.012 | 154 | 2.35 |
| 5.4 | 0.004 | 0.451 | 0.011 | 0.045 | 0.011 | 153 | 2.36 |
| 5.6 | 0.003 | 0.432 | 0.008 | 0.051 | 0.011 | 146 | 2.24 |
| 5.8 | 0.002 | 0.440 | 0.006 | 0.056 | 0.011 | 125 | 1.92 |
| 6.0 | 0.001 | 0.225 | 0.005 | 0.030 | 0.005 | 84.9 | 1.38 |
| 6.2 | 0.001 | 0.061 | 0.005 | 0.008 | 0.001 | 46.8 | 0.965 |
| 6.4 | 0.001 | 0.030 | 0.010 | 0.002 | 0.001 | 31.7 | 0.984 |
| 6.6 | 0.002 | 0.042 | 0.018 | 0.003 | 0.001 | 36.5 | 1.39 |
| 6.8 | 0.003 | 0.055 | 0.025 | 0.004 | 0.001 | 50.8 | 2.03 |
| 7.0 | 0.004 | 0.077 | 0.038 | 0.006 | 0.001 | 70.9 | 2.89 |
| 7.2 | 0.006 | 0.107 | 0.055 | 0.007 | 0.002 | 92.5 | 3.82 |
| 7.4 | 0.007 | 0.124 | 0.067 | 0.008 | 0.002 | 107 | 4.46 |
| 7.6 | 0.006 | 0.118 | 0.067 | 0.008 | 0.002 | 107 | 4.52 |
| 7.8 | 0.006 | 0.106 | 0.063 | 0.006 | 0.001 | 92.1 | 3.94 |
| 8.0 | 0.003 | 0.056 | 0.034 | 0.003 | 0.001 | 73.1 | 3.17 |
| 8.2 | 0.002 | 0.043 | 0.028 | 0.003 | 0.000 | 78.2 | 3.46 |
| 8.4 | 0.005 | 0.119 | 0.078 | 0.007 | 0.001 | 116 | 5.18 |
| 8.6 | 0.007 | 0.170 | 0.114 | 0.009 | 0.001 | 152 | 6.84 |
| 8.8 | 0.007 | 0.169 | 0.116 | 0.009 | 0.001 | 154 | 6.97 |
| 9.0 | 0.005 | 0.127 | 0.089 | 0.006 | 0.001 | 117 | 5.33 |
| 9.2 | 0.002 | 0.042 | 0.030 | 0.002 | 0.000 | 62.2 | 2.85 |
| 9.4 | 0.000 | 0.004 | 0.003 | 0.000 | 0.000 | 21.6 | 0.993 |
| 22.4 | 0.004 | 0.000 | 0.000 | 0.000 | 0.004 | 217 | 2.68 |
| 22.6 | 0.099 | 0.000 | 0.000 | 0.001 | 0.102 | 759 | 9.34 |
| 22.8 | 0.550 | 0.000 | 0.001 | 0.006 | 0.577 | 1520 | 18.6 |
| 23.0 | 0.683 | 0.000 | 0.001 | 0.008 | 0.748 | 1870 | 22.5 |
| 23.2 | 0.340 | 0.001 | 0.003 | 0.004 | 0.430 | 1790 | 19.8 |
| 23.4 | 0.281 | 0.001 | 0.005 | 0.003 | 0.493 | 2300 | 19.7 |
| 23.6 | 0.217 | 0.001 | 0.005 | 0.002 | 1.379 | 4250 | 28 |
| 23.8 | 0.154 | 0.002 | 0.004 | 0.002 | 4.678 | 6410 | 37.7 |
| 24.0 | 0.058 | 0.001 | 0.002 | 0.001 | 4.334 | 6070 | 34.9 |
| 24.2 | 0.031 | 0.000 | 0.001 | 0.000 | 0.875 | 3730 | 24.8 |
| 24.4 | 0.355 | 0.003 | 0.007 | 0.004 | 0.319 | 2560 | 26.5 |
| 24.6 | 1.171 | 0.009 | 0.018 | 0.014 | 1.053 | 2940 | 37 |
| 24.8 | 1.145 | 0.008 | 0.010 | 0.013 | 1.158 | 2820 | 35.9 |
| 25.0 | 0.319 | 0.002 | 0.002 | 0.003 | 0.341 | 1650 | 20.8 |
| 25.2 | 0.019 | 0.000 | 0.000 | 0.000 | 0.020 | 558 | 6.94 |

The peaks at 1.5 keV are below. A peak's place in LAK is the energy that has the same share of the electrons above it.

| Phase | Binding energy (eV) | In LAK (eV) | Height (b/eV per atom) | Made of |
| --- | --- | --- | --- | --- |
| GeF2 | 0.5 ± <0.1 | 0.5 | 214 | Ge s 65%, Ge p 21%, F p 11% |
| GeF2 | 3.5 ± 0.2 | 3.7 | 220 | F p 82% |
| GeF2 | 5.3 ± 0.2 | 5.5 | 155 | F p 47%, Ge p 28%, Ge d 13% |
| GeF2 | 7.5 ± 0.1 | 7.6 | 109 | Ge s 66%, F p 16% |
| GeF2 | 8.7 ± 0.1 | 8.8 | 158 | Ge s 73%, F p 14% |
| GeF2 | 23.0 ± 0.5 | 23.5 | 1870 | Ge d 58%, F s 42% |
| GeF2 | 23.9 ± 0.2 | 24.1 | 6650 | Ge d 97% |
| GeF2 | 24.7 ± 0.6 | 25.3 | 3040 | Ge d 54%, F s 45% |

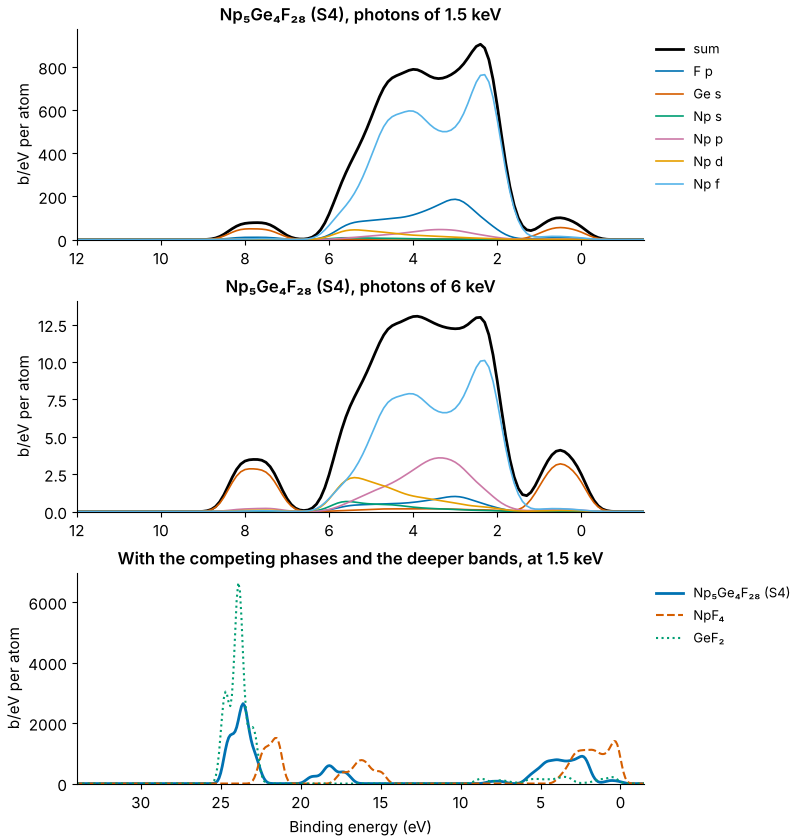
The valence photoemission of Np5Ge4F28 (S4) in r²SCAN+U without spin–orbit coupling, by orbital at two photon energies, and beside its competing phases. Each crystal's energies are counted from its own valence top, or Fermi level if it has no gap, and lines are drawn 0.6 eV wide. The first two panels are scaled to the upper band, so a deeper peak may run off them.

### Wall times

Each is the whole time from the start to the converged result. Like runs can differ several times over from one machine to another.

```
VASP, r²SCAN+U, valence states, Np5Ge4F28 (F3-1), 37 atoms, 500 eV, 4×4×4 k-points: 124.5 min on 16 virtual CPU cores (Intel(R) Xeon(R) Processor)
VASP, LAK+U, valence states, Np5Ge4F28 (F3-1), 37 atoms, 500 eV, 4×4×4 k-points: 99.8 min on 16 virtual CPU cores (Intel(R) Xeon(R) Processor)
VASP, r²SCAN+U, valence states, NpF4, 30 atoms, 500 eV, 4×4×4 k-points: 23.1 min on 16 virtual CPU cores (AMD EPYC)
VASP, LAK+U, valence states, NpF4, 30 atoms, 500 eV, 4×4×4 k-points: 77.2 min on 16 virtual CPU cores (AMD EPYC)
VASP, r²SCAN, valence states, GeF2, 12 atoms, 500 eV, 6×5×4 k-points: 1.9 min on 16 virtual CPU cores (Intel(R) Xeon(R) Processor @ 2.80GHz)
VASP, LAK, valence states, GeF2, 12 atoms, 500 eV, 6×5×4 k-points: 1.7 min on 16 virtual CPU cores (AMD EPYC)
```

